# Simulated properties of VBSO3, polymorph S65

The nominal charges in VBSO3 are V +5, B +3, S -2 and O -2. A structure search gave the polymorphs and their orderings their names. “The learned potential” is the interatomic potential of that search. Our DFT code, like VASP, is a plane-wave DFT code. r²SCAN+EpsX is a hybrid whose share of exact exchange is set by the crystal's calculated ε∞. These logs supplement a report on the compound, whose other calculations supply the inputs that aren't derived here.

S65, an ordered state, as relaxed in r²SCAN+rVV10 with no U, in fractional coordinates:
P-1; a 5.395, b 6.105, c 10.763, α 82.2, β 79.3, γ 70.4
V 2i 0.016 0.665 0.246
V 2i 0.553 0.128 0.903
B 2i 0.498 0.344 0.151
B 2i 0.049 0.796 0.771
S 2i 0.808 0.771 0.454
S 2i 0.198 0.662 0.437
O 2i 0.904 0.016 0.815
O 2i 0.520 0.814 0.926
O 2i 0.349 0.575 0.131
O 2i 0.677 0.278 0.233
O 2i 0.073 0.334 0.266
O 2i 0.269 0.247 0.834
V has 5 or 6 S/O at 1.71–2.43 Å; B has 3 O at 1.33–1.40 Å; S–S contacts of 1.96 Å; V–V contacts of 2.53 Å.
By those neighbours, the V polyhedra share corners and edges with one another and form chains; the B polyhedra share corners with one another and form isolated groups. All the bonds between cations and anions together form sheets.

A calculation below may use another cell or other axes, or relax the structure again.

## Thermal expansion and heat capacity of polymorph S65

The phonons here are calculated in the learned interatomic potential that was used for the structure search.

A harmonic crystal doesn't expand. A real one does because its frequencies change with strain, so that straining it can lower the phonons' free energy at the cost of some elastic energy. Two routes are taken. The first expands to first order about the static structure, which gives every direction. The second finds the least of the free energy over several volumes, which also gives the bulk modulus against temperature, but it keeps the static shape of the cell at each volume. Neither includes the change of frequency that the phonons' own amplitudes bring.

### Polymorph S65

The structure (P-1, 24 atoms) was taken from DFT and relaxed again in the learned potential, since phonons need a structure at rest in the forces that are used. Its volume went from 13.627 to 13.814 Å³ per atom, a change of 1.4%, and the furthest that an atom moved within the cell was 0.274 Å. The conventional cell is then a = 5.435, b = 6.108 and c = 10.834 Å, with α = 86.1°, β = 78.1° and γ = 70.4°.

The force constants come from moving each of the 24 atoms of the primitive cell by ±0.02 Å along three axes, in a supercell of 3216 atoms whose shortest repeat is 36.8 Å. On a mesh of 12×10×6 wave vectors, which avoids Γ, the frequencies reach 42.18 THz and average 14.89 THz. The lowest is 0.26 THz, so none is imaginary.

The mesh's modes are spread as follows, per atom of the crystal. Each mode is divided among the elements by their shares of its kinetic energy.

| Frequency (THz) | All | B | O | S | V |
| --- | --- | --- | --- | --- | --- |
| 0.00 to 1.41 | 0.0199 | 0.0013 | 0.0069 | 0.0049 | 0.0068 |
| 1.41 to 2.81 | 0.2001 | 0.0054 | 0.0435 | 0.1203 | 0.0309 |
| 2.81 to 4.22 | 0.2045 | 0.0135 | 0.0937 | 0.0550 | 0.0423 |
| 4.22 to 5.62 | 0.2313 | 0.0139 | 0.1501 | 0.0203 | 0.0470 |
| 5.62 to 7.03 | 0.1815 | 0.0090 | 0.0952 | 0.0339 | 0.0434 |
| 7.03 to 8.44 | 0.3080 | 0.0082 | 0.1037 | 0.1450 | 0.0512 |
| 8.44 to 9.84 | 0.1412 | 0.0062 | 0.0912 | 0.0135 | 0.0303 |
| 9.84 to 11.25 | 0.1620 | 0.0073 | 0.0832 | 0.0167 | 0.0548 |
| 11.25 to 12.65 | 0.1088 | 0.0071 | 0.0527 | 0.0041 | 0.0450 |
| 12.65 to 14.06 | 0.2025 | 0.0233 | 0.1010 | 0.0029 | 0.0753 |
| 14.06 to 15.47 | 0.0878 | 0.0083 | 0.0594 | 0.0003 | 0.0198 |
| 15.47 to 16.87 | 0.0690 | 0.0048 | 0.0528 | 0.0003 | 0.0110 |
| 16.87 to 18.28 | 0.0845 | 0.0105 | 0.0305 | 0.0391 | 0.0043 |
| 18.28 to 19.68 | 0.1655 | 0.0296 | 0.0819 | 0.0423 | 0.0117 |
| 19.68 to 21.09 | 0.1507 | 0.0420 | 0.0981 | 0.0008 | 0.0098 |
| 21.09 to 22.50 | 0.1412 | 0.0535 | 0.0785 | 0.0004 | 0.0088 |
| 22.50 to 23.90 | 0.0414 | 0.0096 | 0.0279 | 0.0001 | 0.0039 |
| 25.31 to 26.71 | 0.0833 | 0.0125 | 0.0684 | 0.0000 | 0.0025 |
| 29.53 to 30.93 | 0.0833 | 0.0132 | 0.0697 | 0.0000 | 0.0005 |
| 35.15 to 36.56 | 0.0794 | 0.0560 | 0.0232 | 0.0000 | 0.0002 |
| 36.56 to 37.96 | 0.0722 | 0.0493 | 0.0228 | 0.0000 | 0.0002 |
| 37.96 to 39.37 | 0.0150 | 0.0099 | 0.0051 | 0.0000 | 0.0000 |
| 39.37 to 40.77 | 0.0752 | 0.0418 | 0.0333 | 0.0000 | 0.0002 |
| 40.77 to 42.18 | 0.0914 | 0.0640 | 0.0274 | 0.0000 | 0.0001 |

#### Heat capacity and entropy

With x = hν/kT, a mode adds k·x²eˣ/(eˣ − 1)² to the heat capacity, k[x/(eˣ − 1) − ln(1 − e⁻ˣ)] to the entropy, and hν/2 + kT ln(1 − e⁻ˣ) to the free energy. These are averaged over the mesh, and given per atom. The mean square frequency is 343.36 THz², which corresponds to a Debye temperature of (h/k)·√(5⟨ν²⟩/3) = 1148 K.

| T (K) | Free energy (meV) | Energy (meV) | Entropy (k) | Cv (k) | Cv (J/(g K)) |
| --- | --- | --- | --- | --- | --- |
| 0 | 92.36 | 92.36 | 0.0000 | 0.0000 | 0.0000 |
| 30 | 92.32 | 92.45 | 0.0475 | 0.1247 | 0.0439 |
| 40 | 92.26 | 92.59 | 0.0960 | 0.2185 | 0.0769 |
| 50 | 92.15 | 92.82 | 0.1555 | 0.3182 | 0.1119 |
| 75 | 91.64 | 93.78 | 0.3322 | 0.5697 | 0.2004 |
| 100 | 90.71 | 95.27 | 0.5289 | 0.8049 | 0.2832 |
| 125 | 89.35 | 97.23 | 0.7317 | 1.0165 | 0.3576 |
| 150 | 87.56 | 99.63 | 0.9340 | 1.2049 | 0.4239 |
| 200 | 82.68 | 105.53 | 1.3257 | 1.5211 | 0.5351 |
| 250 | 76.17 | 112.64 | 1.6931 | 1.7707 | 0.6229 |
| 300 | 68.13 | 120.72 | 2.0341 | 1.9690 | 0.6927 |
| 350 | 58.68 | 129.55 | 2.3500 | 2.1281 | 0.7486 |
| 400 | 47.91 | 139.01 | 2.6429 | 2.2569 | 0.7939 |
| 450 | 35.93 | 148.97 | 2.9150 | 2.3620 | 0.8309 |
| 500 | 22.82 | 159.34 | 3.1684 | 2.4483 | 0.8613 |
| 600 | −6.50 | 181.03 | 3.6271 | 2.5791 | 0.9073 |
| 700 | −39.54 | 203.67 | 4.0319 | 2.6708 | 0.9395 |
| 800 | −75.87 | 226.99 | 4.3931 | 2.7368 | 0.9628 |
| 900 | −115.15 | 250.79 | 4.7184 | 2.7854 | 0.9799 |
| 1000 | −157.10 | 274.96 | 5.0139 | 2.8221 | 0.9928 |

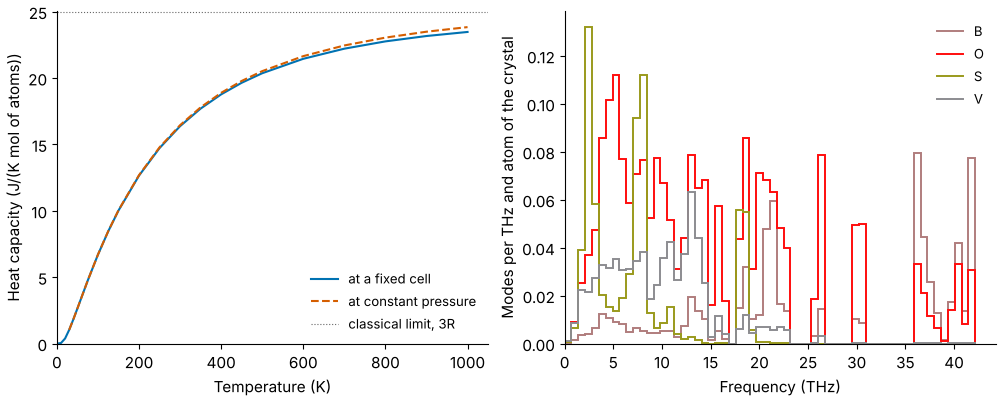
The lattice's heat capacity in S65 (left), and the density of the phonons from which it comes, divided among the elements by their shares of each mode's kinetic energy (right).

#### Stiffness

The cell was strained by ±0.6% in each of the six Voigt directions, with shears as engineering strains, and its atoms were relaxed each time. x, y and z are the Cartesian axes in which the conventional cell's unit vectors are a = (1.000, 0.000, 0.015), b = (0.335, 0.942, −0.015), c = (0.191, 0.020, 0.981). Stresses are in GPa, and positive in tension.

| Strain | xx | yy | zz | yz | xz | xy | Energy (meV/atom) | Largest shift (Å) |
| --- | --- | --- | --- | --- | --- | --- | --- | --- |
| +xx | 0.480 | 0.196 | 0.204 | −0.011 | 0.055 | −0.002 | 0.125 | 0.026 |
| −xx | −0.484 | −0.198 | −0.204 | 0.006 | −0.055 | 0.000 | 0.125 | 0.027 |
| +yy | 0.199 | 1.121 | 0.103 | 0.069 | 0.016 | 0.142 | 0.290 | 0.038 |
| −yy | −0.196 | −1.123 | −0.104 | −0.079 | −0.015 | −0.143 | 0.290 | 0.038 |
| +zz | 0.203 | 0.104 | 0.393 | −0.053 | 0.023 | 0.012 | 0.102 | 0.026 |
| −zz | −0.205 | −0.101 | −0.397 | 0.047 | −0.026 | −0.015 | 0.103 | 0.031 |
| +yz | −0.008 | 0.074 | −0.050 | 0.103 | 0.015 | 0.029 | 0.031 | 0.011 |
| −yz | 0.010 | −0.071 | 0.052 | −0.102 | −0.014 | −0.029 | 0.031 | 0.011 |
| +xz | 0.054 | 0.014 | 0.023 | 0.014 | 0.077 | −0.007 | 0.020 | 0.015 |
| −xz | −0.056 | −0.017 | −0.026 | −0.014 | −0.076 | 0.008 | 0.020 | 0.015 |
| +xy | −0.002 | 0.142 | 0.010 | 0.028 | −0.007 | 0.360 | 0.097 | 0.009 |
| −xy | 0.003 | −0.140 | −0.013 | −0.030 | 0.007 | −0.358 | 0.097 | 0.009 |

Each column of the stiffness is the difference between two such stresses over 0.012. So C₁₁ = (0.480 − (−0.484))/0.012 = 80.4 GPa. Making the matrix symmetric and giving it the relaxed structure's symmetry changes no entry by more than 0.2 GPa.

| C (GPa) | xx | yy | zz | yz | xz | xy |
| --- | --- | --- | --- | --- | --- | --- |
| xx | 80.4 | 32.8 | 34.0 | −1.5 | 9.1 | −0.3 |
| yy | 32.8 | 187.0 | 17.2 | 12.2 | 2.6 | 23.6 |
| zz | 34.0 | 17.2 | 65.9 | −8.4 | 4.1 | 2.1 |
| yz | −1.5 | 12.2 | −8.4 | 17.1 | 2.4 | 4.8 |
| xz | 9.1 | 2.6 | 4.1 | 2.4 | 12.7 | −1.2 |
| xy | −0.3 | 23.6 | 2.1 | 4.8 | −1.2 | 59.8 |

Its least eigenvalue is 9.8 GPa, so it resists every strain. Its inverse is the compliance S, and one over the sum of S's upper left nine entries is the static bulk modulus under even pressure, 44.2 GPa.

#### Grüneisen parameters

The force constants were calculated again in each of the twelve strained cells. A mode with eigenvector e and angular frequency ω then has γᵢ = −⟨e|∂D/∂εᵢ|e⟩/(2ω²) = −∂ln ω/∂εᵢ, where D is the dynamical matrix, and its volume parameter is the mean of γ along x, y and z. The optical modes at Γ are these. Modes within 0.005 THz share their mean. No separate long-range electric term is added to the phonons, so the splitting of longitudinal from transverse optical modes is missing at Γ and rough near it.

| Mode | THz | Mostly | γ xx | γ yy | γ zz | γ volume |
| --- | --- | --- | --- | --- | --- | --- |
| 4 | 1.13 | O 52% | −2.66 | 2.66 | −2.74 | −0.91 |
| 5 | 2.27 | S 54% | 1.23 | 0.83 | 0.78 | 0.95 |
| 6 | 2.39 | S 69% | 2.48 | 4.32 | 5.00 | 3.93 |
| 7 | 2.65 | S 51% | 0.99 | 1.46 | 1.49 | 1.31 |
| 8 | 2.70 | S 76% | 0.61 | 0.22 | 0.40 | 0.41 |
| 9 | 3.27 | S 67% | 0.90 | 2.14 | 2.62 | 1.89 |
| 10 | 3.80 | O 52% | 0.94 | 1.38 | 1.28 | 1.20 |
| 11 | 4.13 | O 52% | −0.50 | −1.28 | −0.21 | −0.66 |
| 12 | 4.29 | O 70% | 0.86 | 2.02 | 1.73 | 1.54 |
| 13 | 4.43 | O 75% | −0.10 | 2.04 | 1.24 | 1.06 |
| 14 | 5.11 | O 83% | −0.15 | 1.76 | 0.11 | 0.57 |
| 15 | 5.28 | O 56% | 0.11 | 1.07 | 0.83 | 0.67 |
| 16 | 5.61 | O 89% | 0.49 | 1.10 | 0.81 | 0.80 |
| 17 | 5.78 | V 53% | −0.68 | −0.98 | 0.04 | −0.54 |
| 18 | 6.36 | V 44% | 0.67 | 1.28 | 0.50 | 0.81 |
| 19 | 6.61 | O 53% | 0.73 | 1.09 | 1.01 | 0.94 |
| 20 | 6.77 | S 55% | 0.35 | −0.02 | 0.58 | 0.30 |
| 21 | 7.16 | S 53% | 0.24 | −0.02 | 1.38 | 0.53 |
| 22 | 7.36 | S 45% | 0.59 | 0.33 | 1.09 | 0.67 |
| 23 | 7.48 | O 57% | 0.48 | −0.55 | 1.49 | 0.47 |
| 24 | 7.80 | S 52% | 0.94 | 0.89 | 1.29 | 1.04 |
| 25 | 7.97 | S 65% | 0.82 | 0.40 | 1.40 | 0.88 |
| 26 | 8.07 | O 57% | −0.10 | −0.43 | 0.66 | 0.04 |
| 27 | 8.13 | O 71% | 0.01 | −0.42 | 0.09 | −0.11 |
| 28 | 8.20 | S 96% | 0.14 | 0.24 | 0.51 | 0.30 |
| 29 | 9.17 | O 63% | 0.20 | −0.03 | 0.51 | 0.23 |
| 30 | 9.27 | O 81% | −0.10 | 0.38 | −0.09 | 0.06 |
| 31 | 9.33 | O 82% | −0.17 | 0.47 | 0.05 | 0.12 |
| 32 | 10.10 | V 47% | 0.59 | 0.56 | 0.87 | 0.67 |
| 33 | 10.53 | O 73% | 0.84 | 0.76 | 0.98 | 0.86 |
| 34 | 10.56 | V 43% | 0.25 | 0.79 | 0.71 | 0.58 |
| 35 | 10.93 | V 45% | 0.35 | 0.80 | 0.64 | 0.60 |
| 36 | 12.13 | O 59% | 1.18 | 1.06 | 0.94 | 1.06 |
| 37 | 12.43 | V 65% | 0.92 | 0.47 | 0.68 | 0.69 |
| 38 | 12.66 | O 48% | 0.13 | 2.28 | 0.46 | 0.96 |
| 39 | 12.77 | V 45% | 0.63 | 1.37 | 0.45 | 0.82 |
| 40 | 13.19 | V 57% | 0.70 | 1.29 | 0.80 | 0.93 |
| 41 | 13.69 | O 56% | 0.86 | 2.04 | 0.44 | 1.11 |
| 42 | 13.76 | O 53% | 0.77 | 2.06 | 0.44 | 1.09 |
| 43 | 14.03 | O 70% | 1.06 | 0.86 | 0.75 | 0.89 |
| 44 | 14.60 | O 73% | 0.83 | 0.81 | 0.48 | 0.70 |
| 45 | 15.24 | O 74% | 0.29 | 0.15 | 0.59 | 0.34 |
| 46 | 15.74 | O 79% | 0.31 | 0.40 | 0.46 | 0.39 |
| 47 | 17.72 | O 61% | 0.11 | 0.45 | 0.18 | 0.25 |
| 48 | 18.07 | S 81% | 0.06 | 0.18 | 0.10 | 0.12 |
| 49 | 18.18 | O 70% | 0.02 | 0.66 | 0.09 | 0.25 |
| 50 | 18.86 | S 66% | 0.08 | 0.17 | 0.13 | 0.13 |
| 51 | 18.86 | O 44% | 0.08 | 0.17 | 0.13 | 0.13 |
| 52 | 19.11 | O 59% | 0.30 | 0.20 | 0.20 | 0.24 |
| 53 | 20.06 | O 80% | 0.43 | 0.76 | 0.38 | 0.52 |
| 54 | 20.42 | O 75% | 0.47 | 0.78 | 0.40 | 0.55 |
| 55 | 21.02 | B 48% | −0.12 | −0.08 | −0.10 | −0.10 |
| 56 | 21.18 | B 48% | 0.10 | 0.00 | −0.01 | 0.03 |
| 57 | 21.50 | O 65% | −0.13 | 0.35 | 0.02 | 0.08 |
| 58 | 21.61 | B 56% | −0.05 | 0.06 | −0.02 | −0.01 |
| 59 | 22.06 | O 81% | −0.06 | 0.23 | 0.03 | 0.06 |
| 60 | 22.52 | O 59% | −0.08 | 0.04 | −0.23 | −0.09 |
| 61 | 26.28 | O 82% | 0.38 | 0.84 | 0.22 | 0.48 |
| 62 | 26.43 | O 83% | 0.35 | 0.90 | 0.20 | 0.48 |
| 63 | 29.99 | O 82% | 0.14 | 1.17 | 0.12 | 0.47 |
| 64 | 30.04 | O 83% | 0.12 | 1.05 | 0.09 | 0.42 |
| 65 | 35.92 | B 72% | 0.28 | 1.10 | 0.24 | 0.54 |
| 66 | 36.30 | B 72% | 0.16 | 1.18 | 0.13 | 0.49 |
| 67 | 37.01 | B 62% | 0.25 | 0.85 | 0.16 | 0.42 |
| 68 | 37.20 | B 67% | 0.14 | 0.93 | 0.09 | 0.38 |
| 69 | 39.69 | B 55% | −0.03 | 0.33 | −0.18 | 0.04 |
| 70 | 40.03 | B 57% | −0.04 | 0.41 | −0.17 | 0.07 |
| 71 | 41.37 | B 73% | 0.08 | 0.58 | 0.01 | 0.22 |
| 72 | 41.40 | B 73% | 0.08 | 0.56 | 0.00 | 0.21 |

Over the whole mesh, with the branches numbered by frequency at each wave vector:

| Branch | Range (THz) | Mean γ | Its standard deviation | Heat capacity at 300 K (k) | Mostly |
| --- | --- | --- | --- | --- | --- |
| 1 | 0.26 to 2.13 | −0.41 | 0.98 | 0.995 | S 35% |
| 2 | 0.45 to 2.35 | 0.81 | 0.86 | 0.992 | S 57% |
| 3 | 0.73 to 2.53 | 1.08 | 0.97 | 0.990 | S 67% |
| 4 | 1.19 to 2.68 | 1.17 | 0.84 | 0.988 | S 70% |
| 5 | 1.91 to 2.99 | 1.09 | 0.66 | 0.985 | S 58% |
| 6 | 2.28 to 3.24 | 1.07 | 0.83 | 0.982 | S 49% |
| 7 | 2.44 to 3.62 | 0.89 | 0.68 | 0.978 | O 39% |
| 8 | 2.67 to 3.91 | 0.64 | 0.55 | 0.975 | O 45% |
| 9 | 3.19 to 4.22 | 0.60 | 0.64 | 0.971 | O 49% |
| 10 | 3.60 to 4.54 | 0.47 | 0.70 | 0.966 | O 58% |
| 11 | 3.94 to 4.65 | 0.20 | 0.62 | 0.961 | O 63% |
| 12 | 4.18 to 4.90 | 0.30 | 0.64 | 0.958 | O 64% |
| 13 | 4.30 to 5.23 | 0.57 | 0.59 | 0.952 | O 62% |
| 14 | 4.73 to 5.45 | 0.11 | 0.49 | 0.946 | O 65% |
| 15 | 4.94 to 5.64 | 0.11 | 0.47 | 0.941 | O 69% |
| 16 | 5.16 to 5.88 | 0.20 | 0.43 | 0.936 | O 67% |
| 17 | 5.42 to 6.08 | 0.21 | 0.34 | 0.931 | O 56% |
| 18 | 5.80 to 6.50 | 0.48 | 0.34 | 0.923 | O 54% |
| 19 | 6.15 to 6.73 | 0.69 | 0.31 | 0.915 | O 52% |
| 20 | 6.50 to 7.21 | 0.76 | 0.36 | 0.907 | O 45% |
| 21 | 6.83 to 7.39 | 0.71 | 0.24 | 0.898 | S 48% |
| 22 | 7.12 to 7.53 | 0.70 | 0.27 | 0.892 | S 60% |
| 23 | 7.28 to 7.79 | 0.62 | 0.21 | 0.887 | O 40% |
| 24 | 7.44 to 8.09 | 0.69 | 0.22 | 0.881 | O 47% |
| 25 | 7.65 to 8.22 | 0.74 | 0.25 | 0.877 | O 41% |
| 26 | 7.74 to 8.33 | 0.60 | 0.25 | 0.872 | S 50% |
| 27 | 8.01 to 8.63 | 0.46 | 0.21 | 0.867 | S 60% |
| 28 | 8.14 to 8.94 | 0.75 | 0.27 | 0.861 | S 38% |
| 29 | 8.94 to 9.16 | 0.35 | 0.22 | 0.842 | O 67% |
| 30 | 9.12 to 9.83 | 0.44 | 0.27 | 0.830 | O 70% |
| 31 | 9.35 to 10.12 | 0.40 | 0.24 | 0.820 | O 67% |
| 32 | 9.60 to 10.45 | 0.55 | 0.27 | 0.811 | O 56% |
| 33 | 10.11 to 10.85 | 0.59 | 0.24 | 0.797 | O 60% |
| 34 | 10.51 to 11.04 | 0.66 | 0.12 | 0.787 | O 41% |
| 35 | 10.78 to 11.51 | 0.58 | 0.11 | 0.772 | O 47% |
| 36 | 11.54 to 12.14 | 0.90 | 0.13 | 0.749 | O 48% |
| 37 | 11.92 to 12.79 | 0.91 | 0.18 | 0.728 | O 46% |
| 38 | 12.23 to 12.95 | 0.90 | 0.12 | 0.719 | O 53% |
| 39 | 12.74 to 13.08 | 0.86 | 0.15 | 0.710 | O 50% |
| 40 | 12.81 to 13.29 | 0.79 | 0.18 | 0.702 | V 45% |
| 41 | 13.22 to 13.70 | 0.88 | 0.18 | 0.687 | O 52% |
| 42 | 13.43 to 13.87 | 0.89 | 0.16 | 0.682 | O 49% |
| 43 | 13.91 to 14.63 | 0.78 | 0.10 | 0.661 | O 65% |
| 44 | 14.02 to 14.76 | 0.70 | 0.06 | 0.655 | O 66% |
| 45 | 15.22 to 16.07 | 0.36 | 0.03 | 0.610 | O 79% |
| 46 | 15.48 to 16.78 | 0.37 | 0.03 | 0.592 | O 75% |
| 47 | 17.73 to 18.17 | 0.19 | 0.07 | 0.524 | O 45% |
| 48 | 18.00 to 18.32 | 0.13 | 0.05 | 0.517 | S 59% |
| 49 | 18.19 to 18.78 | 0.22 | 0.06 | 0.505 | O 60% |
| 50 | 18.61 to 18.90 | 0.12 | 0.04 | 0.495 | S 49% |
| 51 | 18.69 to 19.07 | 0.14 | 0.05 | 0.492 | O 50% |
| 52 | 18.79 to 19.16 | 0.20 | 0.06 | 0.487 | O 56% |
| 53 | 19.82 to 20.45 | 0.51 | 0.02 | 0.451 | O 80% |
| 54 | 20.12 to 20.66 | 0.55 | 0.03 | 0.442 | O 74% |
| 55 | 20.61 to 21.03 | −0.07 | 0.05 | 0.426 | O 49% |
| 56 | 20.82 to 21.32 | −0.01 | 0.02 | 0.420 | O 51% |
| 57 | 21.32 to 21.78 | 0.09 | 0.03 | 0.405 | O 54% |
| 58 | 21.50 to 22.03 | 0.05 | 0.03 | 0.399 | B 52% |
| 59 | 22.03 to 22.33 | 0.03 | 0.04 | 0.384 | O 71% |
| 60 | 22.49 to 23.04 | 0.03 | 0.04 | 0.366 | O 67% |
| 61 | 25.58 to 26.38 | 0.48 | 0.01 | 0.278 | O 82% |
| 62 | 26.00 to 26.44 | 0.49 | 0.01 | 0.271 | O 82% |
| 63 | 29.69 to 30.41 | 0.47 | 0.01 | 0.191 | O 83% |
| 64 | 30.04 to 30.80 | 0.40 | 0.03 | 0.186 | O 85% |
| 65 | 35.85 to 36.17 | 0.51 | 0.02 | 0.106 | B 72% |
| 66 | 36.20 to 36.61 | 0.46 | 0.04 | 0.101 | B 68% |
| 67 | 36.68 to 37.89 | 0.40 | 0.03 | 0.094 | B 67% |
| 68 | 36.90 to 38.80 | 0.38 | 0.04 | 0.087 | B 69% |
| 69 | 39.71 to 40.53 | 0.00 | 0.03 | 0.067 | B 55% |
| 70 | 39.95 to 40.99 | 0.02 | 0.06 | 0.065 | B 56% |
| 71 | 41.38 to 41.95 | 0.23 | 0.03 | 0.057 | B 72% |
| 72 | 41.41 to 42.18 | 0.23 | 0.04 | 0.056 | B 71% |

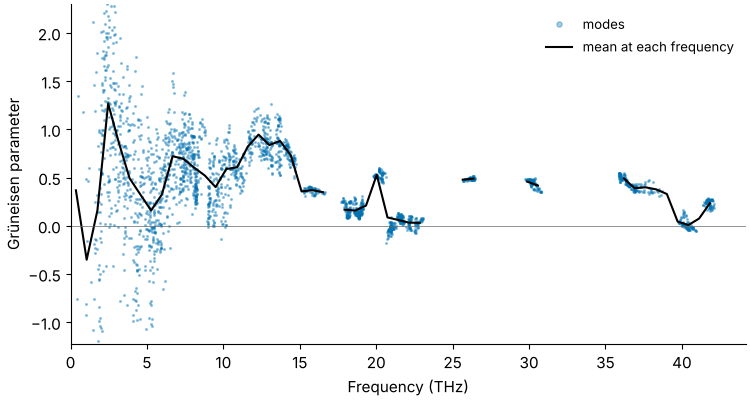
The volume Grüneisen parameters of 2,500 modes of S65 picked at random from the mesh, of which 21 lie outside the plot. A positive one softens as the crystal swells. Modes with a negative one hold 10.9% of the heat capacity at 300 K.

#### Expansion to first order

Warming at a fixed cell builds up a thermal pressure, positive in compression, whose slope with temperature is Σ c·γᵢ/V over the modes, where c is a mode's heat capacity. Letting the cell yield turns that into α = S·Σ c·γ/V. At 300 K, Cv = 1.9690 k per atom and V = 13.814 Å³ per atom, so Cv/V = 1.9679 MPa/K.

| Direction | γ, weighted by heat capacity | Thermal pressure's slope (MPa/K) | α (10⁻⁶/K) |
| --- | --- | --- | --- |
| xx | 0.412 | 0.811 | 2.44 |
| yy | 0.570 | 1.122 | 4.32 |
| zz | 0.644 | 1.267 | 17.31 |
| yz | −0.088 | −0.173 | −2.69 |
| xz | −0.035 | −0.069 | −13.12 |
| xy | 0.076 | 0.149 | 0.14 |

The first three add up to a volume coefficient of 24.1×10⁻⁶/K, and the shears are engineering strains. The tensor's principal values are −0.1, 4.3, 19.9×10⁻⁶/K. Zero-point motion alone swells the static cell by 0.71% in volume. The heat capacity at constant pressure adds T·V·α·C·α, which is 0.0091 k per atom at 300 K.

| T (K) | γ = αBV/Cv | α along a (10⁻⁶/K) | along b | along c | α volume | Volume over the static one (%) | Cp (J/(K mol of atoms)) |
| --- | --- | --- | --- | --- | --- | --- | --- |
| 30 | 0.890 | 0.74 | −0.17 | 1.03 | 2.51 | 0.715 | 1.037 |
| 40 | 0.863 | 0.98 | −0.11 | 2.02 | 4.26 | 0.719 | 1.817 |
| 50 | 0.812 | 1.04 | 0.03 | 3.05 | 5.83 | 0.724 | 2.646 |
| 75 | 0.720 | 0.99 | 0.51 | 5.49 | 9.27 | 0.743 | 4.739 |
| 100 | 0.675 | 1.04 | 1.07 | 7.52 | 12.27 | 0.770 | 6.700 |
| 125 | 0.647 | 1.20 | 1.64 | 9.13 | 14.86 | 0.804 | 8.464 |
| 150 | 0.625 | 1.41 | 2.18 | 10.40 | 17.03 | 0.844 | 10.038 |
| 200 | 0.590 | 1.79 | 3.07 | 12.22 | 20.28 | 0.937 | 12.684 |
| 250 | 0.562 | 2.07 | 3.74 | 13.42 | 22.51 | 1.045 | 14.778 |
| 300 | 0.541 | 2.25 | 4.26 | 14.24 | 24.07 | 1.161 | 16.446 |
| 350 | 0.524 | 2.36 | 4.68 | 14.82 | 25.21 | 1.285 | 17.789 |
| 400 | 0.511 | 2.44 | 5.02 | 15.24 | 26.07 | 1.413 | 18.881 |
| 450 | 0.501 | 2.50 | 5.31 | 15.55 | 26.74 | 1.545 | 19.776 |
| 500 | 0.493 | 2.54 | 5.54 | 15.79 | 27.26 | 1.680 | 20.515 |
| 600 | 0.481 | 2.59 | 5.89 | 16.11 | 28.01 | 1.957 | 21.644 |
| 700 | 0.472 | 2.62 | 6.14 | 16.32 | 28.51 | 2.239 | 22.448 |
| 800 | 0.467 | 2.64 | 6.33 | 16.45 | 28.86 | 2.526 | 23.038 |
| 900 | 0.462 | 2.65 | 6.46 | 16.55 | 29.11 | 2.816 | 23.484 |
| 1000 | 0.459 | 2.66 | 6.56 | 16.62 | 29.30 | 3.108 | 23.830 |

Under 30 K the mesh is too coarse for the few modes that count.

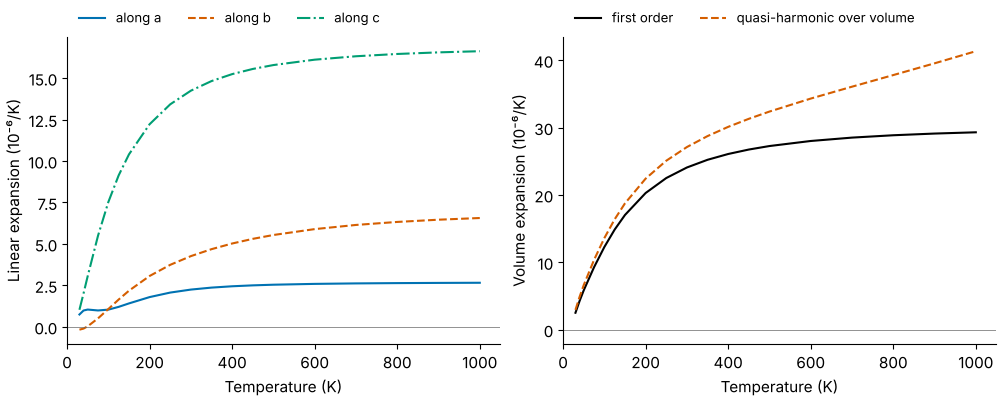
The coefficients of thermal expansion of S65, along the conventional cell's axes to first order (left) and of its volume (right). The quasi-harmonic curve ends where its least free energy leaves the volumes in the fit, or at 1,000 K.

#### The quasi-harmonic approximation over volume

At each of these volumes the cell's shape and the atoms were relaxed in the static potential, and the phonons were calculated again. Energies are in meV per atom, the static one being measured from the static minimum.

| Change (%) | Volume (Å³/atom) | Static energy | Static pressure (GPa) | Lowest mode (THz) | Mean (THz) | Phonons' free energy at 0 K | 300 K | 600 K | 900 K | In the fit |
| --- | --- | --- | --- | --- | --- | --- | --- | --- | --- | --- |
| −3.5 | 13.331 | 2.44 | 1.642 | 0.26 | 15.040 | 93.30 | 69.69 | −3.85 | −111.33 | yes |
| −2.0 | 13.538 | 0.78 | 0.917 | 0.27 | 14.975 | 92.90 | 69.02 | −5.00 | −112.99 | yes |
| −1.0 | 13.676 | 0.19 | 0.451 | 0.27 | 14.931 | 92.63 | 68.57 | −5.75 | −114.07 | yes |
| 0.0 | 13.814 | 0.00 | 0.000 | 0.26 | 14.888 | 92.35 | 68.13 | −6.50 | −115.15 | yes |
| 1.0 | 13.952 | 0.19 | −0.436 | 0.28 | 14.844 | 92.08 | 67.69 | −7.24 | −116.21 | yes |
| 2.0 | 14.090 | 0.75 | −0.859 | 0.27 | 14.798 | 91.80 | 67.23 | −8.02 | −117.33 | yes |
| 3.5 | 14.298 | 2.25 | −1.458 | 0.27 | 14.730 | 91.38 | 66.52 | −9.22 | −119.06 | yes |
| 5.0 | 14.505 | 4.50 | −2.006 | 0.26 | 14.663 | 90.96 | 65.80 | −10.45 | −120.84 | yes |
| 7.0 | 14.781 | 8.52 | −2.642 | 0.24 | 14.577 | 90.43 | 64.81 | −12.16 | −123.32 | yes |
| 9.5 | 15.126 | 14.92 | −3.271 | 0.24 | 14.479 | 89.82 | 63.53 | −14.43 | −126.63 | yes |

The static energy is fitted by a third-order Birch–Murnaghan curve, which gives the calculated pressures within 0.08 GPa, and the phonons' free energy by a parabola, which misses it at 300 K by at most 0.016 meV per atom. Their sum F is least at the equilibrium volume. There B = V·∂²F/∂V², α = (∂s/∂V)/B with s the entropy, and Cp = Cv + T·V·B·α².

| T (K) | Volume (Å³/atom) | B (GPa) | α volume (10⁻⁶/K) | The same to first order | Cp (J/(K mol of atoms)) |
| --- | --- | --- | --- | --- | --- |
| 0 | 13.9084 | 43.7 | 0.0 | 0.0 | 0.000 |
| 50 | 13.9102 | 43.5 | 6.6 | 5.8 | 2.663 |
| 75 | 13.9129 | 43.4 | 10.4 | 9.3 | 4.763 |
| 100 | 13.9174 | 43.2 | 13.6 | 12.3 | 6.730 |
| 125 | 13.9223 | 43.1 | 16.4 | 14.9 | 8.498 |
| 150 | 13.9286 | 42.9 | 18.8 | 17.0 | 10.074 |
| 200 | 13.9430 | 42.5 | 22.4 | 20.3 | 12.722 |
| 250 | 13.9596 | 42.1 | 25.1 | 22.5 | 14.816 |
| 300 | 13.9780 | 41.7 | 27.1 | 24.1 | 16.485 |
| 350 | 13.9973 | 41.2 | 28.7 | 25.2 | 17.830 |
| 400 | 14.0180 | 40.8 | 30.1 | 26.1 | 18.924 |
| 450 | 14.0395 | 40.3 | 31.3 | 26.7 | 19.822 |
| 500 | 14.0620 | 39.9 | 32.4 | 27.3 | 20.565 |
| 600 | 14.1091 | 38.9 | 34.3 | 28.0 | 21.707 |
| 700 | 14.1585 | 37.9 | 36.1 | 28.5 | 22.528 |
| 800 | 14.2110 | 36.9 | 37.8 | 28.9 | 23.141 |
| 900 | 14.2662 | 35.9 | 39.5 | 29.1 | 23.617 |
| 1000 | 14.3237 | 34.8 | 41.3 | 29.3 | 24.001 |

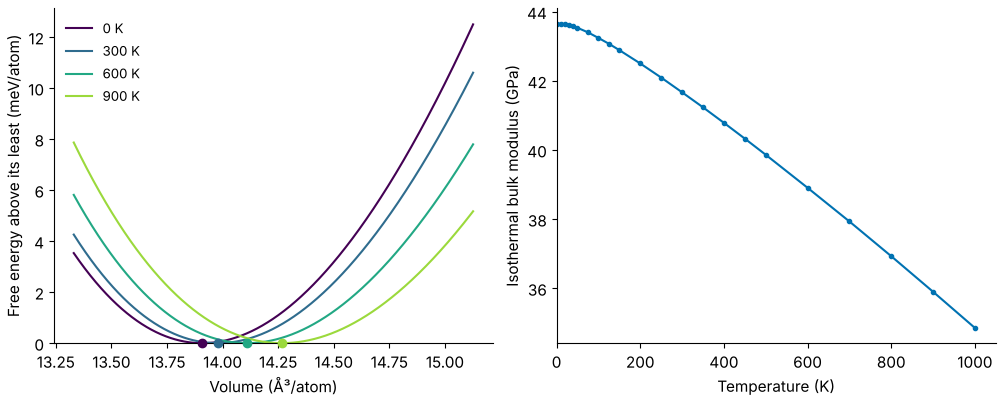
The fitted quasi-harmonic free energy of S65 against volume, each curve measured from its own lowest value, with a dot on each minimum that lies inside the range (left). The bulk modulus is the curvature at the minimum (right).

#### Error bars

The first-order calculation was repeated with a supercell of 1392 atoms, a mesh of 8×8×4 and strains of ±1.0%. Its lowest mode is 0.39 THz. At 300 K the two runs give the following.

| Run | α along a (10⁻⁶/K) | along b | along c | α volume | γ = αBV/Cv | Static B (GPa) | Cp (J/(K mol of atoms)) | Entropy (J/(K mol of atoms)) |
| --- | --- | --- | --- | --- | --- | --- | --- | --- |
| Main | 2.25 | 4.26 | 14.24 | 24.07 | 0.54 | 44.23 | 16.45 | 16.91 |
| Repeated | 2.29 | 4.37 | 14.46 | 24.40 | 0.55 | 44.22 | 16.45 | 16.91 |

The fit over volume was repeated without an outer volume.

| Fit | B (GPa) | α volume (10⁻⁶/K) |
| --- | --- | --- |
| All volumes | 41.67 | 27.11 |
| Without the smallest | 42.34 | 26.06 |
| Without the largest | 41.77 | 26.99 |

| Value | Source | Arithmetic | Change |
| --- | --- | --- | --- |
| Volume expansion, first order (10⁻⁶/K) | supercell, mesh and strain | 24.40 − 24.07 | 0.33 |
| Volume expansion, first order (10⁻⁶/K) | the two theories | 27.11 − 24.07 | 3.04 |
| Volume expansion, quasi-harmonic over volume (10⁻⁶/K) | the two theories | 24.07 − 27.11 | −3.04 |
| Volume expansion, quasi-harmonic over volume (10⁻⁶/K) | the fit's range | 26.06 − 27.11 | −1.05 |
| Grüneisen parameter, αBV/Cv | supercell, mesh and strain | 0.55 − 0.54 | 0.01 |
| Grüneisen parameter, αBV/Cv | the two theories | 3.04 × 0.0225, which is BV/Cv in 10⁶ K | 0.07 |
| Cp (J/(K mol of atoms)) | supercell, mesh and strain | 16.45 − 16.45 | 0.00 |
| Cp (J/(K mol of atoms)) | the expansion's bar | 2 × 3.06/24.22 × 0.08, which is Cp − Cv; 24.22 is the sum of the principal expansions without their signs | 0.02 |
| Vibrational entropy (J/(K mol of atoms)) | supercell, mesh and strain | 16.91 − 16.91 | 0.00 |
| Static bulk modulus (GPa) | supercell, mesh and strain | 44.22 − 44.23 | −0.01 |
| Bulk modulus, quasi-harmonic over volume (GPa) | the fit's range | 42.34 − 41.67 | 0.67 |

A value's bar is the root of the sum of the squares of its changes, and at least one in the last place that is printed.

### The polymorph's values

| At 300 K | Value | Error bar | The bar covers |
| --- | --- | --- | --- |
| Volume expansion, first order (10⁻⁶/K) | 24.1 | ±3.1 | supercell, mesh and strain; the two theories |
| Volume expansion, quasi-harmonic over volume (10⁻⁶/K) | 27.1 | ±3.2 | the two theories; the fit's range |
| Grüneisen parameter, αBV/Cv | 0.54 | ±0.07 | supercell, mesh and strain; the two theories |
| Cp (J/(K mol of atoms)) | 16.45 | ±0.02 | supercell, mesh and strain; the expansion's bar |
| Vibrational entropy (J/(K mol of atoms)) | 16.91 | ±0.01 | supercell, mesh and strain |
| Static bulk modulus (GPa) | 44.2 | ±0.1 | supercell, mesh and strain |
| Bulk modulus, quasi-harmonic over volume (GPa) | 41.7 | ±0.7 | the fit's range |
| Cp (J/(g K)) | 0.696 | ±0.001 | supercell, mesh and strain; the expansion's bar |
| Debye temperature of the hot limit, from the mean square frequency (K) | 1148 | not calculated | nothing |

The linear expansion of S65 at 300 K, to first order and in 10⁻⁶/K, is:

| Run | Along a | Along b | Along c | Least principal value | Middle | Greatest |
| --- | --- | --- | --- | --- | --- | --- |
| Main | 2.2 | 4.3 | 14.2 | −0.1 | 4.3 | 19.9 |
| Repeated with other settings | 2.3 | 4.4 | 14.5 | 0.0 | 4.3 | 20.1 |

No bar covers anharmonicity beyond the quasi-harmonic level or the functional's error. The potential has no spins, so magnetic order, its heat capacity and its coupling to the lattice are left out. No separate long-range electric term is added to the phonons, so the splitting of longitudinal from transverse optical modes is missing at Γ and rough near it. Values above room temperature assume that the phase survives.

## Inelastic neutron scattering of polymorph S65

The phonons here are calculated in the learned interatomic potential that was used for the structure search.

A neutron that creates a phonon loses that phonon's energy, so the scattering at each momentum transfer Q maps the spectrum. For one mode of angular frequency ω and eigenvector e, the strength is |Σ b·exp(−Q·U·Q/2)·(Q·e)/√m|²·(n + 1)·ħ/(2ω). Σ runs over the primitive cell's N atoms, b is the natural element's coherent scattering length in pymatgen's table, U the atom's mean square displacement, m its mass and n the mode's occupation. The dynamical matrix is taken at Q with the atoms' positions in its phases, so e already holds the phase factor through which the atoms interfere. S(Q, E) is the sum of the strengths in an energy bin, averaged over the directions of Q, and divided by N and by the bin's width. Modes under 0.1 THz are left out.

### Polymorph S65

The phonons are the learned potential's, from a supercell of 3216 atoms. In each of 40 shells of Q, 0.25 1/Å thick, 100 vectors were drawn at random. The table gives S(Q, E) in thousandths of fm² per meV and atom, averaged over ranges of Q in 1/Å. Empty rows are skipped. Below the optical modes the scattering comes from few of the vectors, and is the least sure. Warming fills the low modes, but its thermal factor also weakens every one-phonon line, so the warm spectrum can lie under the cold one at high energies.

| Energy (meV) | 20 K, Q 0 to 2 | 20 K, Q 2 to 4 | 20 K, Q 4 to 6 | 20 K, Q 6 to 8 | 20 K, Q 8 to 10 | 300 K, Q 2 to 10 |
| --- | --- | --- | --- | --- | --- | --- |
| 0.0 to 2.6 | 0.3 | 1.8 | 6.7 | 8.9 | 8.9 | 42.5 |
| 2.6 to 5.2 | 0.7 | 6.4 | 17.7 | 33.5 | 59.5 | 119.7 |
| 5.2 to 7.8 | 1.7 | 11.9 | 35.4 | 55.9 | 96.0 | 138.7 |
| 7.8 to 10.4 | 1.8 | 16.1 | 49.5 | 83.3 | 114.2 | 130.0 |
| 10.4 to 13.0 | 1.9 | 14.3 | 42.4 | 66.0 | 101.5 | 93.7 |
| 13.0 to 15.5 | 2.8 | 15.6 | 45.2 | 77.1 | 113.6 | 92.4 |
| 15.5 to 18.1 | 3.4 | 20.4 | 56.8 | 88.8 | 137.0 | 97.0 |
| 18.1 to 20.7 | 2.5 | 16.1 | 47.6 | 82.3 | 113.2 | 76.7 |
| 20.7 to 23.3 | 2.5 | 17.7 | 48.1 | 77.9 | 119.7 | 71.0 |
| 23.3 to 25.9 | 1.7 | 11.4 | 29.7 | 51.2 | 76.9 | 44.6 |
| 25.9 to 28.5 | 1.5 | 8.5 | 22.9 | 35.2 | 60.8 | 31.5 |
| 28.5 to 31.1 | 1.3 | 7.8 | 21.3 | 33.3 | 54.7 | 27.3 |
| 31.1 to 33.7 | 1.8 | 10.2 | 26.9 | 49.4 | 67.5 | 35.2 |
| 33.7 to 36.3 | 0.7 | 4.4 | 11.5 | 21.9 | 31.1 | 15.1 |
| 36.3 to 38.9 | 1.1 | 6.4 | 18.4 | 32.2 | 48.8 | 22.7 |
| 38.9 to 41.5 | 1.0 | 6.5 | 16.9 | 28.8 | 42.9 | 19.9 |
| 41.5 to 44.1 | 0.9 | 5.3 | 14.6 | 24.7 | 33.8 | 16.5 |
| 44.1 to 46.6 | 0.8 | 3.7 | 10.9 | 16.9 | 25.7 | 11.8 |
| 46.6 to 49.2 | 0.4 | 2.4 | 6.0 | 10.4 | 13.2 | 6.4 |
| 49.2 to 51.8 | 0.5 | 3.0 | 7.1 | 13.5 | 20.1 | 8.9 |
| 51.8 to 54.4 | 1.5 | 6.9 | 18.1 | 31.1 | 47.8 | 21.6 |
| 54.4 to 57.0 | 1.0 | 4.5 | 13.7 | 25.3 | 37.0 | 16.7 |
| 57.0 to 59.6 | 0.6 | 3.3 | 9.8 | 18.2 | 26.7 | 11.6 |
| 59.6 to 62.2 | 0.3 | 1.5 | 5.6 | 8.4 | 12.2 | 5.6 |
| 62.2 to 64.8 | 0.3 | 1.7 | 5.9 | 9.3 | 14.9 | 6.3 |
| 64.8 to 67.4 | 0.4 | 2.3 | 7.9 | 11.5 | 16.8 | 7.6 |
| 67.4 to 70.0 | 0.1 | 0.7 | 2.0 | 3.4 | 5.1 | 2.2 |
| 72.6 to 75.2 | 0.2 | 1.3 | 7.6 | 9.4 | 17.7 | 6.7 |
| 75.2 to 77.7 | 0.4 | 2.5 | 13.4 | 19.1 | 30.3 | 12.4 |
| 77.7 to 80.3 | 0.5 | 3.2 | 15.1 | 21.8 | 35.0 | 14.2 |
| 80.3 to 82.9 | 0.2 | 0.7 | 2.9 | 5.1 | 7.2 | 3.0 |
| 82.9 to 85.5 | 0.5 | 2.6 | 11.1 | 17.4 | 27.0 | 10.7 |
| 85.5 to 88.1 | 0.2 | 4.6 | 14.1 | 23.0 | 34.5 | 14.3 |
| 88.1 to 90.7 | 0.3 | 4.6 | 12.7 | 23.4 | 33.8 | 13.6 |
| 90.7 to 93.3 | 0.3 | 2.5 | 6.9 | 11.5 | 16.7 | 6.6 |
| 93.3 to 95.9 | 0.2 | 2.0 | 5.3 | 7.8 | 13.4 | 5.1 |
| 103.7 to 106.2 | 0.0 | 0.1 | 0.7 | 0.8 | 0.8 | 0.5 |
| 106.2 to 108.8 | 0.6 | 1.7 | 7.0 | 11.3 | 15.8 | 6.8 |
| 108.8 to 111.4 | 0.3 | 0.8 | 3.2 | 6.2 | 11.3 | 4.0 |
| 121.8 to 124.4 | 0.2 | 1.1 | 2.6 | 5.8 | 7.3 | 3.2 |
| 124.4 to 127.0 | 0.6 | 2.2 | 5.9 | 12.0 | 15.8 | 6.8 |
| 127.0 to 129.6 | 0.1 | 0.1 | 0.5 | 1.1 | 0.9 | 0.5 |
| 147.7 to 150.3 | 0.4 | 3.8 | 5.1 | 12.9 | 16.7 | 7.6 |
| 150.3 to 152.9 | 0.2 | 2.5 | 3.4 | 8.7 | 11.5 | 5.1 |
| 152.9 to 155.5 | 0.2 | 2.1 | 2.5 | 6.7 | 9.5 | 4.0 |
| 155.5 to 158.1 | 0.1 | 1.0 | 1.2 | 3.0 | 4.4 | 1.9 |
| 158.1 to 160.7 | 0.1 | 0.6 | 0.7 | 2.1 | 2.1 | 1.1 |
| 163.3 to 165.9 | 0.1 | 1.5 | 1.3 | 4.1 | 6.2 | 2.4 |
| 165.9 to 168.4 | 0.2 | 3.0 | 3.0 | 8.3 | 11.6 | 4.7 |
| 168.4 to 171.0 | 0.0 | 0.6 | 0.7 | 1.4 | 2.9 | 1.0 |
| 171.0 to 173.6 | 0.4 | 3.5 | 5.5 | 13.1 | 20.0 | 7.9 |
| 173.6 to 176.2 | 0.0 | 0.4 | 0.5 | 1.5 | 1.5 | 0.7 |

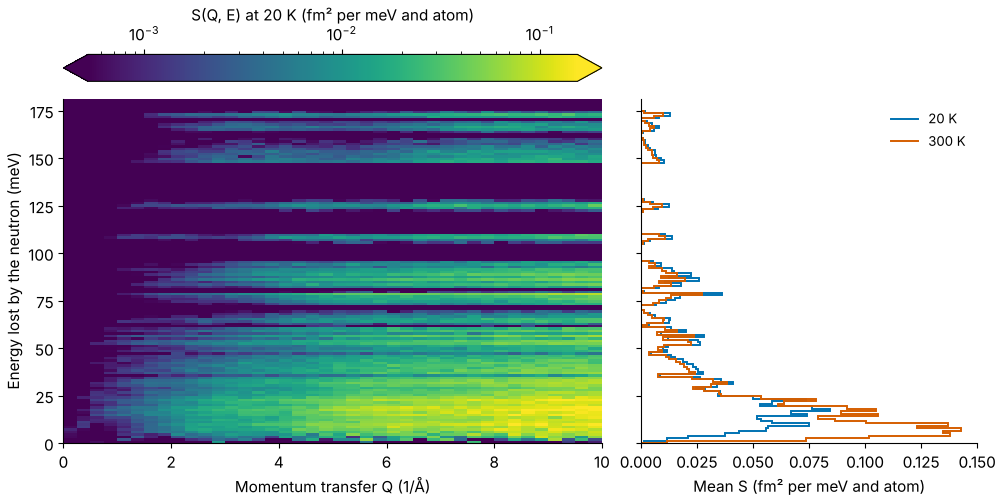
The coherent one-phonon scattering by a powder of S65 at 20 K (left, on a logarithmic scale), and its mean over Q from 2 to 10 1/Å at two temperatures (right). The speckle comes from sampling 100 vectors in each shell of Q.

These are the peaks of the mean spectrum at 20 K. A peak is a bin, 1.30 meV wide, that stands over three combined standard errors above the dip between it and any higher one. The search starts after the first bin that lies wholly above 0.1 THz, and at most the ten highest are listed.

| Energy (meV) | THz | S (fm² per meV and atom) | Standard error of S over ten batches of directions |
| --- | --- | --- | --- |
| 9.7 | 2.35 | 0.0749 | ±0.0012 |
| 17.5 | 4.23 | 0.0845 | ±0.0016 |
| 22.7 | 5.48 | 0.0735 | ±0.0020 |
| 31.7 | 7.68 | 0.0411 | ±0.0009 |
| 36.9 | 8.93 | 0.0275 | ±0.0010 |
| 52.5 | 12.69 | 0.0263 | ±0.0008 |
| 56.4 | 13.63 | 0.0282 | ±0.0011 |
| 78.4 | 18.95 | 0.0361 | ±0.0009 |
| 86.2 | 20.83 | 0.0258 | ±0.0007 |
| 88.8 | 21.46 | 0.0224 | ±0.0008 |

### Limits

The bars cover the sampling alone. Incoherent scattering, absorption, scattering by several phonons and the modes' widths are left out, as is which Q and E an instrument can reach. No separate long-range electric term is added to the phonons, so the splitting of longitudinal from transverse optical modes is missing at Γ and rough near it. Neutrons are strongly absorbed by natural B, and that absorption is left out. The potential has no spins, and magnetic scattering is left out.

## Powder patterns and thermal motion of polymorph S65

DFT here is VASP in r²SCAN+rVV10.

The phonons here are calculated in the learned interatomic potential that was used for the structure search.

A powder pattern is how a laboratory would recognise the phase. The lines' places follow from the cell by Bragg's law, λ = 2d sin θ, and their strengths from the structure factor F = Σ f·exp(−2π² g·U·g)·exp(2πi g·r), summed over the atoms. Here g is the reciprocal vector of length 1/d, r an atom's place, U its tensor of mean square displacements, and f its scattering strength. For X-rays f starts at the atomic number and falls with sin θ/λ, and for neutrons it's a fixed length, which doesn't grow with the atomic number. Both come from standard tables for neutral, natural atoms. The wavelength is set to λ = 1.5406 Å (copper Kα₁) throughout.

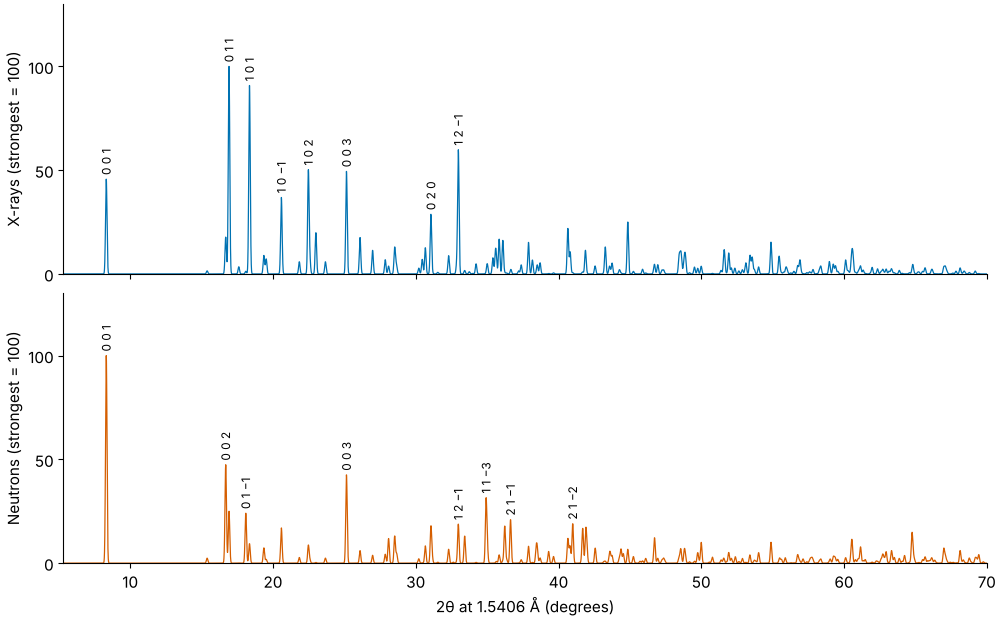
The calculated powder pattern of S65, for X-rays (top) and neutrons (bottom). Lines are given a full width of 0.12°, and some strong peaks are labelled, in the conventional cell of S65, by the reflection that adds the most at their top.

### Polymorph S65

DFT's static cell, in P-1, has a = 5.395, b = 6.105 and c = 10.763 Å, with α = 82.2°, β = 79.3° and γ = 70.4°. The thermal strain comes from the learned potential's phonons in twelve strained cells. To first order it is the elastic compliance times Σ E·γ/V, where E is a mode's energy with its zero-point part, γ its Grüneisen tensor and V the volume. At 300 K that gives 0.09%, 0.35% and 0.60% along a, b and c. The cell then has a = 5.400, b = 6.126 and c = 10.829 Å, with α = 82.3°, β = 79.5° and γ = 70.4°, which is 1.2% larger in volume. The fractional coordinates are left as DFT's.

#### Thermal motion

An atom of mass m has U = Σ E·e·e*/(m·ω²), averaged over the mesh's wave vectors and summed over the branches, where E is a mode's energy with its zero-point part and e the atom's part of its eigenvector. These come from the learned potential's harmonic phonons, on a mesh of 12×10×6. A finite mesh misses a little of the longest waves' motion. At 300 K the distinct sites have the following, in Å², with B = 8π²U for the mean.

| Element and Wyckoff letter | x | y | z | Least U | Middle | Greatest | Mean U | B |
| --- | --- | --- | --- | --- | --- | --- | --- | --- |
| B i | 0.4985 | 0.3442 | 0.1510 | 0.0045 | 0.0085 | 0.0107 | 0.0079 | 0.62 |
| B i | 0.0494 | 0.7964 | 0.7707 | 0.0048 | 0.0082 | 0.0102 | 0.0078 | 0.61 |
| O i | 0.9042 | 0.0157 | 0.8154 | 0.0045 | 0.0082 | 0.0169 | 0.0099 | 0.78 |
| O i | 0.5197 | 0.8143 | 0.9258 | 0.0043 | 0.0088 | 0.0161 | 0.0097 | 0.77 |
| O i | 0.3489 | 0.5752 | 0.1312 | 0.0043 | 0.0084 | 0.0116 | 0.0081 | 0.64 |
| O i | 0.6770 | 0.2781 | 0.2327 | 0.0071 | 0.0116 | 0.0209 | 0.0132 | 1.04 |
| O i | 0.0727 | 0.3343 | 0.2663 | 0.0051 | 0.0106 | 0.0152 | 0.0103 | 0.81 |
| O i | 0.2695 | 0.2473 | 0.8345 | 0.0066 | 0.0098 | 0.0344 | 0.0169 | 1.34 |
| S i | 0.8076 | 0.7709 | 0.4543 | 0.0102 | 0.0168 | 0.0240 | 0.0170 | 1.34 |
| S i | 0.1979 | 0.6623 | 0.4366 | 0.0096 | 0.0153 | 0.0205 | 0.0151 | 1.19 |
| V i | 0.0159 | 0.6652 | 0.2459 | 0.0047 | 0.0058 | 0.0096 | 0.0067 | 0.53 |
| V i | 0.5526 | 0.1283 | 0.9031 | 0.0043 | 0.0063 | 0.0080 | 0.0062 | 0.49 |

| T (K) | Mean U of B | Mean U of O | Mean U of S | Mean U of V |
| --- | --- | --- | --- | --- |
| 0 | 0.0029 | 0.0037 | 0.0035 | 0.0016 |
| 100 | 0.0040 | 0.0052 | 0.0063 | 0.0027 |
| 200 | 0.0058 | 0.0081 | 0.0110 | 0.0045 |
| 300 | 0.0078 | 0.0113 | 0.0161 | 0.0065 |
| 400 | 0.0099 | 0.0147 | 0.0212 | 0.0085 |
| 600 | 0.0143 | 0.0216 | 0.0315 | 0.0126 |
| 900 | 0.0209 | 0.0320 | 0.0471 | 0.0187 |

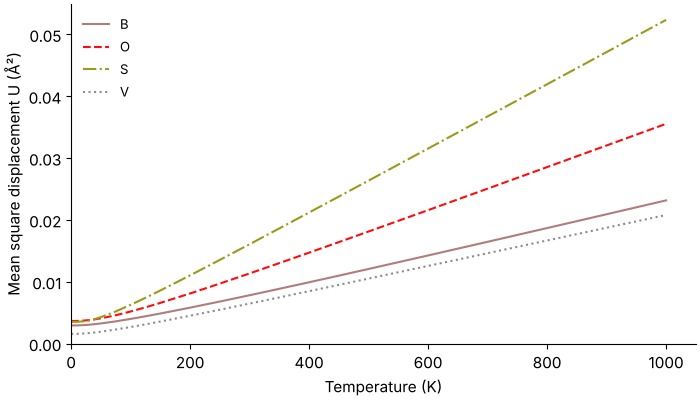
The harmonic mean square displacement along one direction in S65, averaged over directions and over each element's atoms. What remains at 0 K is zero-point motion.

#### The strongest X-ray line, worked through

For 0 1 1, d = 5.2355 Å, so 2θ = 16.92° and sin θ/λ = 0.0955 per Å. Each element's sum is over its atoms in the calculated cell of 24, and holds their phases and thermal factors.

| Element | f (electrons) | Sum, real part | Imaginary part |
| --- | --- | --- | --- |
| B | 4.13 | −3.810 | 0.000 |
| O | 7.31 | −1.559 | 0.000 |
| S | 14.31 | 1.912 | 0.000 |
| V | 20.64 | 3.643 | 0.000 |

Adding f times each sum gives |F| = 75.4 electrons. The line's strength is |F|² times the number of equivalent reflections, 2, times the Lorentz and polarisation factor (1 + cos²2θ)/(sin²θ·cos θ) = 89.4. Neutrons have the same form without the factor 1 + cos²2θ.

#### Lines

From 2θ = 3.1° to 70°, 196 distinct reflections reach 1% of the strongest for X-rays or for neutrons. These are the 150 strongest. Reflections that overlap are listed apart.

| h k l | d (Å) | 2θ (°) | Equivalents | X-ray F (electrons) | X-ray strength (strongest = 100) | Neutron F (fm) | Neutron strength (strongest = 100) |
| --- | --- | --- | --- | --- | --- | --- | --- |
| 0 0 1 | 10.6150 | 8.32 | 2 | 24.8 | 45.7 | 25.0 | 100.0 |
| 0 1 0 | 5.7536 | 15.39 | 2 | 8.3 | 1.5 | 7.1 | 2.4 |
| 0 0 2 | 5.3075 | 16.69 | 2 | 31.3 | 17.7 | 34.2 | 47.4 |
| 0 1 1 | 5.2355 | 16.92 | 2 | 75.4 | 100.0 | 25.2 | 25.0 |
| 1 0 0 | 5.0332 | 17.61 | 2 | 14.6 | 3.5 | 1.5 | 0.1 |
| 0 1 −1 | 4.8980 | 18.10 | 2 | 9.1 | 1.3 | 26.4 | 24.1 |
| 1 0 1 | 4.8295 | 18.36 | 2 | 78.1 | 90.8 | 16.7 | 9.4 |
| 1 1 0 | 4.5806 | 19.36 | 2 | 25.8 | 8.9 | 15.6 | 7.3 |
| 1 1 1 | 4.5425 | 19.53 | 2 | 23.5 | 7.2 | 7.7 | 1.8 |
| 1 0 −1 | 4.3104 | 20.59 | 2 | 56.0 | 36.8 | 25.1 | 17.0 |
| 0 1 2 | 4.0653 | 21.84 | 2 | 23.8 | 5.9 | 10.7 | 2.7 |
| 1 0 2 | 3.9521 | 22.48 | 2 | 71.1 | 49.4 | 19.4 | 8.5 |
| 1 1 −1 | 3.9342 | 22.58 | 2 | 25.9 | 6.5 | 8.3 | 1.5 |
| 1 1 2 | 3.8630 | 23.00 | 2 | 46.2 | 19.9 | 4.0 | 0.3 |
| 0 1 −2 | 3.7554 | 23.67 | 2 | 25.9 | 5.9 | 10.9 | 2.4 |
| 0 0 3 | 3.5383 | 25.15 | 2 | 80.0 | 49.4 | 48.3 | 42.5 |
| 1 0 −2 | 3.4116 | 26.10 | 2 | 49.5 | 17.5 | 18.9 | 6.1 |
| 1 −1 0 | 3.3023 | 26.98 | 2 | 41.3 | 11.4 | 15.4 | 3.8 |
| 1 −1 1 | 3.1992 | 27.86 | 2 | 33.2 | 6.9 | 16.9 | 4.3 |
| 1 1 −2 | 3.1733 | 28.10 | 2 | 24.9 | 3.8 | 28.4 | 11.9 |
| 0 1 3 | 3.1268 | 28.52 | 2 | 45.7 | 12.3 | 29.9 | 12.8 |
| 1 0 3 | 3.1170 | 28.62 | 2 | 22.3 | 2.9 | 8.7 | 1.1 |
| 1 1 3 | 3.1111 | 28.67 | 2 | 19.4 | 2.2 | 16.1 | 3.7 |
| 1 2 1 | 2.9557 | 30.21 | 2 | 23.1 | 2.8 | 12.8 | 2.1 |
| 1 2 0 | 2.9328 | 30.46 | 2 | 37.0 | 7.0 | 3.5 | 0.2 |
| 0 1 −3 | 2.9126 | 30.67 | 2 | 49.9 | 12.6 | 25.8 | 8.3 |
| 0 2 0 | 2.8768 | 31.06 | 2 | 76.1 | 28.5 | 37.4 | 17.1 |
| 1 −1 2 | 2.8694 | 31.14 | 2 | 12.7 | 0.8 | 15.9 | 3.1 |
| 1 2 2 | 2.7691 | 32.30 | 2 | 44.1 | 8.8 | 24.3 | 6.7 |
| 0 2 −1 | 2.7226 | 32.87 | 2 | 31.2 | 4.3 | 6.9 | 0.5 |
| 1 0 −3 | 2.7139 | 32.98 | 2 | 23.8 | 2.5 | 17.6 | 3.4 |
| 1 2 −1 | 2.7135 | 32.98 | 2 | 114.8 | 57.1 | 37.5 | 15.4 |
| 2 1 1 | 2.6785 | 33.43 | 2 | 20.0 | 1.7 | 35.0 | 13.0 |
| 0 2 2 | 2.6177 | 34.23 | 2 | 34.9 | 4.9 | 6.0 | 0.4 |
| 1 1 −3 | 2.5670 | 34.92 | 2 | 8.6 | 0.3 | 54.6 | 29.2 |
| 2 1 2 | 2.5610 | 35.01 | 2 | 35.8 | 4.9 | 28.8 | 8.1 |
| 2 0 1 | 2.5333 | 35.40 | 2 | 45.7 | 7.8 | 1.2 | 0.0 |
| 1 1 4 | 2.5208 | 35.59 | 2 | 51.3 | 9.6 | 0.5 | 0.0 |
| 2 0 0 | 2.5166 | 35.65 | 2 | 36.4 | 4.8 | 9.4 | 0.8 |
| 1 0 4 | 2.5033 | 35.84 | 2 | 68.1 | 16.8 | 20.6 | 4.0 |
| 0 1 4 | 2.4860 | 36.10 | 2 | 67.4 | 16.1 | 10.8 | 1.1 |
| 1 −1 3 | 2.4772 | 36.23 | 2 | 13.3 | 0.6 | 44.0 | 17.8 |
| 2 1 −1 | 2.4508 | 36.64 | 2 | 7.2 | 0.2 | 45.6 | 18.7 |
| 0 2 −2 | 2.4490 | 36.67 | 2 | 24.4 | 2.0 | 16.9 | 2.6 |
| 1 2 −2 | 2.4035 | 37.39 | 2 | 36.5 | 4.4 | 13.8 | 1.7 |
| 2 0 −1 | 2.3721 | 37.90 | 2 | 69.0 | 15.2 | 31.0 | 8.1 |
| −1 1 3 | 2.3557 | 38.17 | 2 | 46.2 | 6.7 | 6.6 | 0.4 |
| 0 1 −4 | 2.3401 | 38.44 | 2 | 9.6 | 0.3 | 29.0 | 6.9 |
| 2 1 3 | 2.3358 | 38.51 | 2 | 33.8 | 3.5 | 22.9 | 4.3 |
| 2 2 1 | 2.3353 | 38.52 | 2 | 15.8 | 0.8 | 14.9 | 1.8 |
| 0 2 3 | 2.3243 | 38.71 | 2 | 42.0 | 5.4 | 17.6 | 2.5 |
| 2 2 0 | 2.2903 | 39.31 | 2 | 9.4 | 0.3 | 26.7 | 5.6 |
| 2 2 2 | 2.2713 | 39.65 | 2 | 13.3 | 0.5 | 20.3 | 3.2 |
| 1 0 −4 | 2.2175 | 40.65 | 2 | 89.4 | 21.8 | 39.3 | 11.5 |
| 1 −2 0 | 2.2122 | 40.76 | 2 | 5.7 | 0.1 | 18.2 | 2.5 |
| 2 0 3 | 2.2090 | 40.82 | 2 | 62.3 | 10.5 | 30.5 | 6.9 |
| 2 1 −2 | 2.1998 | 41.00 | 2 | 15.2 | 0.6 | 50.8 | 19.0 |
| 1 −2 1 | 2.1670 | 41.64 | 2 | 10.2 | 0.3 | 18.3 | 2.4 |
| −1 2 1 | 2.1642 | 41.70 | 2 | 17.4 | 0.8 | 46.4 | 15.4 |
| 2 0 −2 | 2.1552 | 41.88 | 2 | 64.3 | 10.6 | 12.7 | 1.1 |
| 1 2 4 | 2.1538 | 41.91 | 2 | 0.0 | 0.0 | 43.5 | 13.4 |
| 0 2 −3 | 2.1501 | 41.99 | 2 | 8.9 | 0.2 | 30.9 | 6.7 |
| 2 2 3 | 2.1220 | 42.57 | 2 | 26.2 | 1.7 | 24.6 | 4.1 |
| 1 −1 4 | 2.1214 | 42.58 | 2 | 7.2 | 0.1 | 17.8 | 2.2 |
| 1 1 5 | 2.0889 | 43.28 | 2 | 73.8 | 12.9 | 11.3 | 0.9 |
| 2 −1 0 | 2.0755 | 43.57 | 2 | 34.9 | 2.8 | 17.0 | 1.9 |
| 2 −1 1 | 2.0731 | 43.62 | 2 | 17.1 | 0.7 | 24.4 | 3.9 |
| 1 0 5 | 2.0673 | 43.75 | 2 | 47.4 | 5.2 | 23.3 | 3.5 |
| −1 2 2 | 2.0396 | 44.38 | 2 | 12.4 | 0.3 | 32.2 | 6.6 |
| 0 2 4 | 2.0327 | 44.54 | 2 | 7.0 | 0.1 | 26.7 | 4.5 |
| −1 1 4 | 2.0195 | 44.84 | 2 | 16.1 | 0.6 | 18.4 | 2.1 |
| 1 3 0 | 2.0191 | 44.85 | 2 | 105.6 | 24.5 | 27.0 | 4.6 |
| −2 1 1 | 2.0025 | 45.25 | 2 | 24.0 | 1.2 | 22.6 | 3.2 |
| 2 0 4 | 1.9760 | 45.89 | 2 | 33.0 | 2.3 | 13.5 | 1.1 |
| 2 2 −2 | 1.9671 | 46.11 | 2 | 15.1 | 0.5 | 19.6 | 2.3 |
| 0 1 −5 | 1.9423 | 46.73 | 2 | 42.6 | 3.6 | 43.6 | 11.1 |
| 1 3 −1 | 1.9337 | 46.95 | 2 | 46.8 | 4.3 | 20.1 | 2.3 |
| 2 0 −3 | 1.9223 | 47.25 | 2 | 30.4 | 1.8 | 16.3 | 1.5 |
| 0 3 0 | 1.9179 | 47.36 | 2 | 30.7 | 1.8 | 19.8 | 2.2 |
| 0 2 −4 | 1.8777 | 48.44 | 2 | 58.4 | 6.3 | 12.7 | 0.9 |
| −2 1 2 | 1.8754 | 48.50 | 2 | 49.9 | 4.6 | 10.2 | 0.6 |
| 1 2 5 | 1.8739 | 48.54 | 2 | 33.5 | 2.1 | 24.5 | 3.3 |
| −1 2 3 | 1.8730 | 48.57 | 2 | 12.2 | 0.3 | 17.9 | 1.8 |
| 1 3 3 | 1.8721 | 48.59 | 2 | 64.6 | 7.6 | 20.2 | 2.2 |
| 2 −1 3 | 1.8667 | 48.74 | 2 | 30.8 | 1.7 | 3.3 | 0.1 |
| 2 3 1 | 1.8641 | 48.81 | 2 | 58.5 | 6.2 | 33.1 | 5.9 |
| 0 3 −1 | 1.8616 | 48.88 | 2 | 49.8 | 4.5 | 20.5 | 2.3 |
| 1 0 −5 | 1.8611 | 48.90 | 2 | 40.5 | 3.0 | 8.6 | 0.4 |
| 2 3 2 | 1.8391 | 49.52 | 2 | 43.5 | 3.3 | 13.2 | 0.9 |
| 2 1 5 | 1.8313 | 49.75 | 2 | 39.6 | 2.7 | 30.3 | 4.8 |
| 1 2 −4 | 1.8228 | 50.00 | 2 | 46.5 | 3.7 | 43.8 | 10.0 |
| 1 1 −5 | 1.7963 | 50.79 | 2 | 12.2 | 0.2 | 22.9 | 2.7 |
| 2 2 −3 | 1.7706 | 51.58 | 2 | 53.7 | 4.6 | 15.8 | 1.2 |
| 0 0 6 | 1.7692 | 51.62 | 2 | 71.0 | 8.0 | 9.1 | 0.4 |
| 0 3 −2 | 1.7596 | 51.92 | 2 | 80.1 | 10.1 | 32.4 | 5.1 |
| 2 0 5 | 1.7540 | 52.10 | 2 | 41.6 | 2.7 | 18.6 | 1.7 |
| −1 1 5 | 1.7462 | 52.35 | 2 | 42.4 | 2.8 | 0.4 | 0.0 |
| 0 3 3 | 1.7452 | 52.39 | 2 | 3.0 | 0.0 | 25.3 | 3.1 |
| −2 1 3 | 1.7225 | 53.13 | 2 | 57.3 | 4.9 | 8.7 | 0.4 |
| 2 1 −4 | 1.7144 | 53.40 | 2 | 64.0 | 6.0 | 27.9 | 3.7 |
| 2 −1 4 | 1.7131 | 53.44 | 2 | 49.9 | 3.7 | 9.4 | 0.4 |
| 3 1 3 | 1.7094 | 53.57 | 2 | 73.4 | 7.9 | 5.0 | 0.1 |
| 3 2 0 | 1.7051 | 53.71 | 2 | 37.1 | 2.0 | 15.6 | 1.1 |
| −1 2 4 | 1.6965 | 54.01 | 2 | 39.7 | 2.3 | 25.1 | 2.9 |
| 3 0 1 | 1.6959 | 54.03 | 2 | 28.6 | 1.2 | 22.4 | 2.3 |
| 3 0 2 | 1.6715 | 54.88 | 2 | 105.0 | 15.3 | 47.4 | 10.0 |
| 2 3 4 | 1.6560 | 55.44 | 2 | 71.1 | 6.9 | 11.7 | 0.6 |
| 0 1 −6 | 1.6545 | 55.49 | 2 | 44.1 | 2.6 | 21.8 | 2.1 |
| 2 −2 0 | 1.6511 | 55.62 | 2 | 20.5 | 0.6 | 19.9 | 1.7 |
| 2 −2 1 | 1.6441 | 55.88 | 2 | 11.1 | 0.2 | 23.5 | 2.4 |
| 2 3 −2 | 1.6426 | 55.93 | 2 | 47.1 | 2.9 | 9.0 | 0.4 |
| 3 0 −1 | 1.6210 | 56.74 | 2 | 52.3 | 3.5 | 29.2 | 3.6 |
| 0 3 4 | 1.6165 | 56.92 | 2 | 70.8 | 6.4 | 7.1 | 0.2 |
| 3 1 4 | 1.6110 | 57.13 | 2 | 9.3 | 0.1 | 21.9 | 2.0 |
| 3 1 −2 | 1.5953 | 57.75 | 2 | 9.2 | 0.1 | 23.0 | 2.2 |
| 1 −1 6 | 1.5932 | 57.83 | 2 | 41.4 | 2.1 | 17.7 | 1.3 |
| 3 2 4 | 1.5822 | 58.27 | 2 | 38.7 | 1.8 | 15.9 | 1.0 |
| 1 3 5 | 1.5796 | 58.37 | 2 | 54.6 | 3.6 | 21.6 | 1.9 |
| −1 3 2 | 1.5651 | 58.97 | 2 | 69.2 | 5.6 | 8.8 | 0.3 |
| 0 2 6 | 1.5634 | 59.04 | 2 | 23.4 | 0.6 | 21.6 | 1.9 |
| 2 0 6 | 1.5585 | 59.24 | 2 | 62.3 | 4.5 | 22.6 | 2.0 |
| 2 2 6 | 1.5556 | 59.36 | 2 | 10.3 | 0.1 | 21.3 | 1.8 |
| −2 2 2 | 1.5545 | 59.41 | 2 | 45.8 | 2.4 | 15.3 | 0.9 |
| 3 2 −2 | 1.5381 | 60.11 | 2 | 75.3 | 6.4 | 25.5 | 2.5 |
| 1 4 1 | 1.5290 | 60.50 | 2 | 53.3 | 3.2 | 30.3 | 3.5 |
| −1 1 6 | 1.5278 | 60.56 | 2 | 81.1 | 7.3 | 47.2 | 8.6 |
| 2 −2 3 | 1.5260 | 60.63 | 2 | 74.7 | 6.2 | 8.9 | 0.3 |
| 3 3 3 | 1.5142 | 61.16 | 2 | 48.4 | 2.5 | 45.1 | 7.7 |
| 1 4 2 | 1.5102 | 61.34 | 2 | 41.5 | 1.9 | 17.9 | 1.2 |
| 3 −1 1 | 1.4964 | 61.96 | 2 | 46.5 | 2.3 | 9.8 | 0.4 |
| 3 −1 0 | 1.4882 | 62.34 | 2 | 48.1 | 2.4 | 13.4 | 0.7 |
| 0 3 5 | 1.4829 | 62.59 | 2 | 32.7 | 1.1 | 22.6 | 1.9 |
| 3 1 −3 | 1.4803 | 62.71 | 2 | 45.9 | 2.2 | 33.8 | 4.2 |
| 3 −1 2 | 1.4754 | 62.95 | 2 | 17.0 | 0.3 | 24.8 | 2.2 |
| 1 4 −1 | 1.4753 | 62.95 | 2 | 44.9 | 2.1 | 29.7 | 3.2 |
| 1 −3 3 | 1.4676 | 63.32 | 2 | 33.6 | 1.1 | 37.9 | 5.2 |
| 1 4 3 | 1.4634 | 63.52 | 2 | 24.5 | 0.6 | 27.4 | 2.7 |
| 0 2 −6 | 1.4563 | 63.87 | 2 | 41.6 | 1.7 | 25.4 | 2.3 |
| 1 2 7 | 1.4488 | 64.24 | 2 | 6.0 | 0.0 | 32.4 | 3.7 |
| 0 1 −7 | 1.4385 | 64.76 | 2 | 20.1 | 0.4 | 57.3 | 11.4 |
| 2 1 7 | 1.4373 | 64.82 | 2 | 63.3 | 3.8 | 34.2 | 4.1 |
| −2 1 5 | 1.4203 | 65.69 | 2 | 44.7 | 1.9 | 26.8 | 2.4 |
| 2 −1 6 | 1.4120 | 66.12 | 2 | 36.6 | 1.2 | 22.8 | 1.8 |
| 1 4 4 | 1.3959 | 66.99 | 2 | 57.8 | 3.0 | 43.9 | 6.4 |
| 2 3 −4 | 1.3940 | 67.09 | 2 | 46.0 | 1.9 | 1.9 | 0.0 |
| −3 1 2 | 1.3939 | 67.09 | 2 | 40.7 | 1.5 | 32.3 | 3.5 |
| 1 −3 4 | 1.3753 | 68.13 | 2 | 56.7 | 2.8 | 42.0 | 5.7 |
| 3 1 −4 | 1.3640 | 68.77 | 2 | 28.1 | 0.7 | 26.6 | 2.3 |
| 2 4 −2 | 1.3567 | 69.19 | 2 | 37.2 | 1.2 | 27.0 | 2.3 |
| −1 1 7 | 1.3525 | 69.44 | 2 | 16.0 | 0.2 | 36.0 | 4.1 |

### Limits

Texture, absorption, anomalous scattering and diffuse scattering are left out. The neutron pattern is the nuclei's alone, with no magnetic lines. Neutrons are strongly absorbed by natural B, and that absorption is left out. No separate long-range electric term is added to the phonons, so the splitting of longitudinal from transverse optical modes is missing at Γ and rough near it.

## Local structure and the atoms' vibrations of polymorph S65

The phonons here are calculated in the learned interatomic potential that was used for the structure search.

Total scattering and X-ray absorption fine structure see distances between atoms, blurred by vibration. Neighbours tend to move together, so the blur is less than their separate motions would give. For two atoms joined by the unit vector d, the mean square relative displacement is σ² = d·U₁·d + d·U₂·d − 2⟨(d·u₁)(d·u₂)⟩, where U is an atom's own mean square displacement and the last term is summed over all the phonons with their phases.

### Polymorph S65

The phonons are the learned potential's, from a supercell of 3216 atoms and a mesh of 12×10×6 wave vectors. Distances are those of its static structure, with no thermal expansion.

#### Near contacts

Each row is a set of contacts that symmetry makes equal, in the first shell of its two elements. Two elements are listed if their shortest distance is within 1.25 times the larger of their nearest-neighbour distances. A shell ends at the widest gap in their distances that begins within 1.35 times the shortest. σ² is in Å². The last column is the share of the two atoms' separate motion at 300 K that their moving together removes.

| Pair | Length (Å) | In the primitive cell | σ² at 20 K | σ² at 100 K | σ² at 200 K | σ² at 300 K | σ² at 450 K | σ² at 600 K | Correlation |
| --- | --- | --- | --- | --- | --- | --- | --- | --- | --- |
| B–O | 1.333 | 2 | 0.0020 | 0.0020 | 0.0020 | 0.0020 | 0.0021 | 0.0022 | 85% |
| B–O | 1.356 | 2 | 0.0021 | 0.0021 | 0.0021 | 0.0021 | 0.0022 | 0.0024 | 88% |
| B–O | 1.380 | 2 | 0.0022 | 0.0022 | 0.0022 | 0.0022 | 0.0024 | 0.0026 | 86% |
| B–O | 1.383 | 2 | 0.0022 | 0.0022 | 0.0023 | 0.0023 | 0.0024 | 0.0026 | 79% |
| B–O | 1.384 | 2 | 0.0022 | 0.0022 | 0.0022 | 0.0023 | 0.0024 | 0.0026 | 80% |
| B–O | 1.397 | 2 | 0.0023 | 0.0023 | 0.0023 | 0.0024 | 0.0025 | 0.0028 | 77% |
| V–O | 1.714 | 2 | 0.0020 | 0.0020 | 0.0021 | 0.0022 | 0.0026 | 0.0031 | 82% |
| V–O | 1.815 | 2 | 0.0024 | 0.0025 | 0.0027 | 0.0031 | 0.0038 | 0.0047 | 77% |
| V–O | 1.898 | 2 | 0.0022 | 0.0022 | 0.0024 | 0.0026 | 0.0032 | 0.0039 | 83% |
| V–O | 1.904 | 2 | 0.0024 | 0.0024 | 0.0026 | 0.0030 | 0.0037 | 0.0045 | 72% |
| V–O | 1.905 | 2 | 0.0022 | 0.0023 | 0.0024 | 0.0027 | 0.0033 | 0.0041 | 84% |
| V–O | 1.963 | 2 | 0.0027 | 0.0027 | 0.0029 | 0.0033 | 0.0042 | 0.0053 | 80% |
| V–O | 2.017 | 2 | 0.0026 | 0.0027 | 0.0030 | 0.0035 | 0.0045 | 0.0055 | 63% |
| V–O | 2.054 | 2 | 0.0029 | 0.0029 | 0.0033 | 0.0039 | 0.0051 | 0.0064 | 60% |
| V–O | 2.085 | 2 | 0.0031 | 0.0032 | 0.0038 | 0.0046 | 0.0061 | 0.0078 | 58% |
| S–S | 1.963 | 2 | 0.0017 | 0.0017 | 0.0018 | 0.0019 | 0.0023 | 0.0028 | 94% |
| V–S | 2.365 | 2 | 0.0024 | 0.0025 | 0.0030 | 0.0038 | 0.0052 | 0.0067 | 81% |
| V–S | 2.462 | 2 | 0.0029 | 0.0032 | 0.0043 | 0.0058 | 0.0081 | 0.0106 | 67% |

Where a shell is narrow, a measurement sees its thermal σ² and the static variance of its lengths added together. By kind, and split at any gap of over 0.2 Å, these are:

| Pair | Contacts in the primitive cell | Mean length (Å) | Static variance (Å²) | Thermal σ² at 20 K (Å²) | At 300 K | Range of lengths (Å) | Range of σ² at 300 K |
| --- | --- | --- | --- | --- | --- | --- | --- |
| B–O | 12 | 1.372 | 0.0005 | 0.0022 | 0.0022 | 1.333 to 1.397 | 0.0020 to 0.0024 |
| V–O | 18 | 1.928 | 0.0122 | 0.0025 | 0.0032 | 1.714 to 2.085 | 0.0022 to 0.0046 |
| S–S | 2 | 1.963 | 0.0000 | 0.0017 | 0.0019 | 1.963 to 1.963 | 0.0019 to 0.0019 |
| V–S | 4 | 2.413 | 0.0024 | 0.0027 | 0.0048 | 2.365 to 2.462 | 0.0038 to 0.0058 |

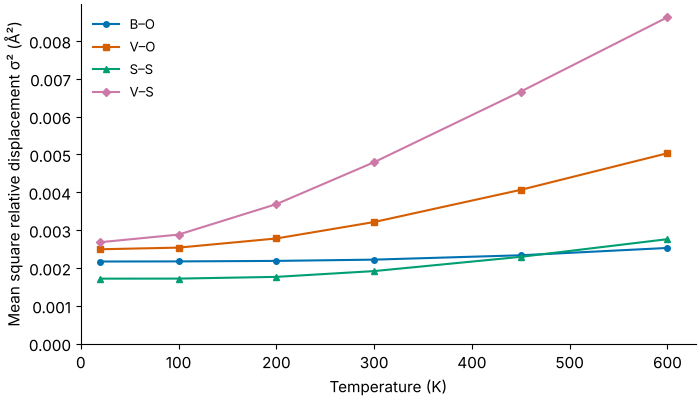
The mean σ² of each kind of near contact in S65. A stiff bond has a small value that rises slowly.

#### Pair distribution

Every pair within 13.5 Å adds a Gaussian of variance σ² at its distance. With ρᵢⱼ(r) the pairs of two elements per Å and per atom, each counted from both of its atoms, ρ the atoms per Å³ and w an element's weight, G(r) = Σ wᵢ·wⱼ·ρᵢⱼ(r)/(⟨w⟩²·r) − 4πr·ρ. Here ρ = 1/13.814. For X-rays w is taken as the atomic number, and for neutrons it is the natural element's scattering length in pymatgen's table. That length is negative for V, whose pairs with the other elements give negative peaks. At 300 K, in 1/Å²:

| r (Å) | X-rays | neutrons |
| --- | --- | --- |
| 1.20 | −1.08 | −1.05 |
| 1.30 | −0.47 | 2.79 |
| 1.40 | 0.21 | 7.04 |
| 1.50 | −1.29 | −0.95 |
| 1.60 | −1.39 | −1.46 |
| 1.70 | −0.29 | −1.66 |
| 1.80 | −0.03 | −1.78 |
| 1.90 | 2.62 | −1.93 |
| 2.00 | 2.02 | −1.82 |
| 2.10 | −0.36 | −2.04 |
| 2.20 | −1.73 | −1.92 |
| 2.30 | −0.52 | 0.50 |
| 2.40 | 1.16 | 3.38 |
| 2.50 | −0.47 | 0.53 |
| 2.60 | −1.46 | −0.17 |
| 2.70 | −1.59 | −0.30 |
| 2.80 | −1.24 | 0.41 |
| 2.90 | −0.86 | 0.06 |
| 3.00 | 0.53 | 0.04 |
| 3.10 | 1.74 | 1.12 |
| 3.20 | 0.31 | 1.96 |
| 3.30 | −0.16 | 1.46 |
| 3.40 | −0.52 | 0.10 |
| 3.50 | 0.87 | −0.43 |
| 3.60 | 0.17 | −0.68 |
| 3.70 | −0.34 | −1.33 |
| 3.80 | −0.61 | −1.16 |
| 3.90 | −0.74 | −0.80 |
| 4.00 | −0.45 | −0.89 |
| 4.10 | 0.43 | −0.49 |
| 4.20 | 0.64 | −0.38 |
| 4.30 | 0.07 | −0.38 |
| 4.40 | −0.50 | −0.27 |
| 4.50 | −1.03 | −0.05 |
| 4.60 | −0.92 | 0.03 |
| 4.70 | −0.31 | 0.27 |
| 4.80 | 0.11 | −0.05 |
| 4.90 | −0.13 | −0.57 |
| 5.00 | −0.92 | −0.18 |
| 5.10 | −0.91 | 0.47 |
| 5.20 | −0.11 | 0.56 |
| 5.30 | 1.15 | 1.07 |
| 5.40 | 1.99 | 1.61 |
| 5.50 | 1.41 | 0.80 |
| 5.60 | 0.36 | −0.88 |
| 5.70 | 0.22 | −1.88 |
| 5.80 | 0.11 | −1.58 |
| 5.90 | −0.37 | −0.50 |
| 6.00 | −0.21 | 1.07 |
| 6.10 | 0.66 | 2.53 |
| 6.20 | 0.47 | 1.93 |
| 6.30 | 0.44 | 0.85 |
| 6.40 | 0.40 | 0.11 |
| 6.50 | 0.08 | −0.13 |
| 6.60 | 0.29 | 0.43 |
| 6.70 | 0.77 | 0.44 |
| 6.80 | 0.41 | −0.38 |
| 6.90 | 0.39 | −0.57 |
| 7.00 | 0.66 | −0.08 |
| 7.10 | 0.20 | 0.07 |
| 7.20 | −0.38 | −0.02 |
| 7.30 | −0.62 | −0.13 |
| 7.40 | −0.82 | −0.29 |
| 7.50 | −0.77 | −0.48 |
| 7.60 | −0.65 | −0.91 |
| 7.70 | −0.91 | −1.06 |
| 7.80 | −1.17 | −0.53 |
| 7.90 | −0.73 | 0.24 |
| 8.00 | 0.62 | 0.58 |

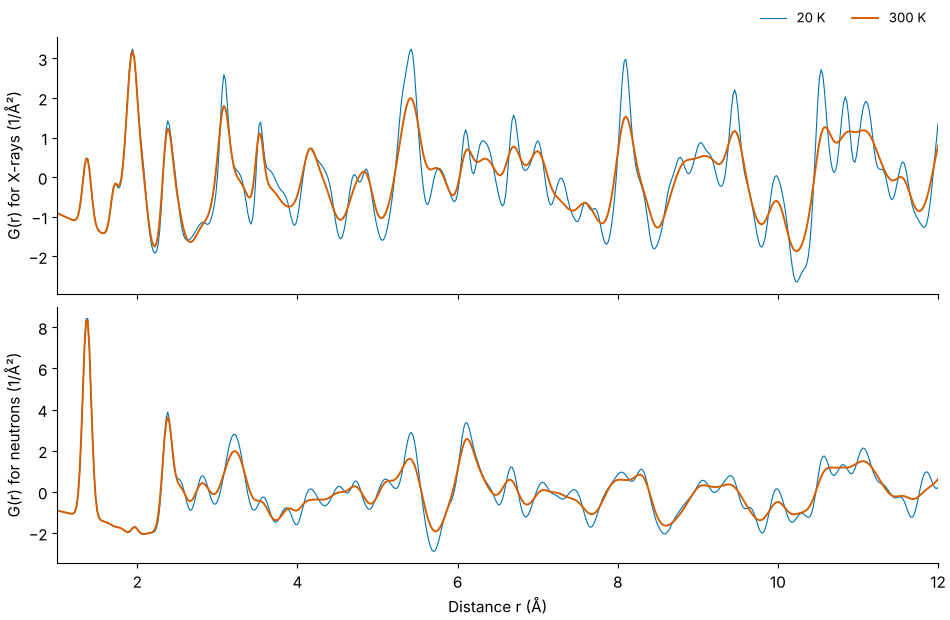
The reduced pair distribution function of S65 at 20 and 300 K, weighted for X-rays and for neutrons. The peaks' widths come from harmonic vibration alone, with no instrument's blur.

#### Kinetic energies and isotopes

An atom's kinetic energy K is half of its share of every mode's energy, and its mean force constant is its mass times its mean square angular frequency. K exceeds the classical 3kT/2 by an amount that, when hot, goes as the force constant over the mass, so among one element's sites the stiffest draws the heavy isotopes most. Modes too soft to count elsewhere are given their classical energy here. For a nominal isotope one unit heavier than the element's mean mass m, whether or not it has one, ln β = (K/kT − 3/2)/(m + 1), to first order in the mass. For the first site below at 300 K that is (87.502/25.852 − 1.5)/(10.81 + 1) = 159.59×10⁻³. Between two phases at equilibrium the difference of their 1000 ln β is the vibrational part of the fractionation, per thousand. In the heaviest elements the nucleus's size matters more.

| Element | Atoms | Nearest neighbour (Å) | K at 20 K (meV) | K at 300 K | K at 600 K | Force constant (N/m) | 1000 ln β at 300 K | At 600 K |
| --- | --- | --- | --- | --- | --- | --- | --- | --- |
| B | 2 | 1.356 | 81.598 | 87.502 | 108.445 | 597 | 159.59 | 50.59 |
| B | 2 | 1.333 | 83.081 | 88.771 | 109.359 | 616 | 163.75 | 52.08 |
| O | 2 | 1.397 | 48.819 | 60.948 | 90.440 | 350 | 50.45 | 14.66 |
| O | 2 | 1.384 | 49.679 | 61.549 | 90.851 | 362 | 51.82 | 15.13 |
| O | 2 | 1.383 | 51.076 | 61.827 | 90.917 | 363 | 52.45 | 15.20 |
| O | 2 | 1.356 | 50.153 | 64.458 | 93.528 | 453 | 58.44 | 18.17 |
| O | 2 | 1.333 | 47.622 | 60.976 | 90.925 | 373 | 50.51 | 15.21 |
| O | 2 | 1.714 | 34.076 | 51.256 | 84.460 | 182 | 28.39 | 7.85 |
| S | 2 | 1.963 | 24.112 | 45.675 | 81.241 | 192 | 8.07 | 2.16 |
| S | 2 | 1.963 | 23.545 | 45.342 | 81.066 | 183 | 7.68 | 2.05 |
| V | 2 | 1.714 | 30.980 | 48.415 | 82.717 | 428 | 7.18 | 1.92 |
| V | 2 | 1.815 | 29.504 | 47.570 | 82.247 | 389 | 6.55 | 1.75 |

### Limits

The motion is harmonic, so the peaks are symmetric. These values have no error bar of their own. The potential has no spins, so magnetic order, its heat capacity and its coupling to the lattice are left out. No separate long-range electric term is added to the phonons, so the splitting of longitudinal from transverse optical modes is missing at Γ and rough near it. Neutrons are strongly absorbed by natural B, and that absorption is left out.
